# Simulated properties of Fr5Hg, polymorph S7

Fr5Hg is treated as an alloy, with no charges. A structure search gave the polymorphs and their orderings their names. PET-MAD and PET-OMat are open learned potentials, and are named wherever they're used. These logs supplement a report on the compound, whose other calculations supply the inputs that aren't derived here.

S7, an ordered state, as partly relaxed in r²SCAN+rVV10 with no U, in fractional coordinates:
P1; a 5.240, b 20.612, c 45.256, α 88.7, β 87.5, γ 82.7
Fr 0.209 0.473 0.982
Fr 0.199 0.209 0.982
Fr 0.814 0.351 0.889
Fr 0.580 0.088 0.889
Fr 0.318 0.220 0.795
Fr 0.460 0.476 0.790
Fr 0.735 0.111 0.700
Fr 0.904 0.352 0.700
Fr 0.793 0.724 0.606
Fr 0.543 0.466 0.601
Fr 0.675 0.848 0.095
Fr 0.962 0.348 0.501
Fr 0.642 0.460 0.400
Fr 0.971 0.717 0.430
Fr 0.847 0.293 0.301
Fr 0.220 0.503 0.291
Fr 0.704 0.623 0.214
Fr 0.130 0.840 0.206
Fr 0.290 0.461 0.170
Fr 0.893 0.339 0.077
Fr 0.950 0.972 0.984
Fr 0.647 0.727 0.983
Fr 0.340 0.840 0.884
Fr 0.150 0.598 0.883
Fr 0.801 0.718 0.788
Fr 0.940 0.980 0.794
Fr 0.104 0.594 0.694
Fr 0.451 0.851 0.699
Fr 0.335 0.229 0.602
Fr 0.072 0.977 0.604
Fr 0.744 0.098 0.512
Fr 0.505 0.854 0.514
Fr 0.188 0.967 0.416
Fr 0.392 0.216 0.405
Fr 0.070 0.859 0.314
Fr 0.480 0.067 0.309
Fr 0.521 0.057 0.200
Fr 0.911 0.264 0.193
Fr 0.404 0.600 0.075
Fr 0.638 0.670 0.331
Hg 0.617 0.769 0.263
Hg 0.780 0.434 0.235
Hg 0.149 0.694 0.268
Hg 0.321 0.359 0.242
Hg 0.410 0.210 0.251
Hg 0.037 0.991 0.256
Hg 0.951 0.137 0.253
Hg 0.572 0.916 0.257
Fr has 0 to 11 neighbours at 3.67–5.19 Å; Hg has 6 to 9 neighbours at 2.98–4.14 Å (uncounted ones from 3.01).

A calculation below may use another cell or other axes, or relax the structure again.

## Powder patterns and thermal motion of polymorph S7

DFT here is VASP in r²SCAN+rVV10.

The potential here is PET-MAD (pet-mad-s v1.6.0), an open one that learned r²SCAN and covers these elements. It has no spin–orbit coupling, and no bar covers that. Fr is given a mass of 223.02, and the heat and damage of radioactive decay are left out.

A powder pattern is how a laboratory would recognise the phase. The lines' places follow from the cell by Bragg's law, λ = 2d sin θ, and their strengths from the structure factor F = Σ f·exp(−2π² g·U·g)·exp(2πi g·r), summed over the atoms. Here g is the reciprocal vector of length 1/d, r an atom's place, U its tensor of mean square displacements, and f its scattering strength. For X-rays f starts at the atomic number and falls with sin θ/λ, and for neutrons it's a fixed length, which doesn't grow with the atomic number. Both come from standard tables for neutral, natural atoms. The wavelength is set to λ = 1.5406 Å (copper Kα₁) throughout.

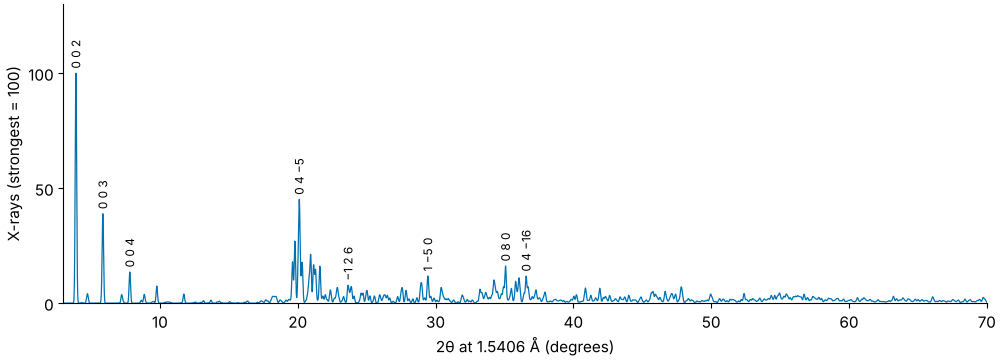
The calculated powder pattern of S7, for X-rays. Lines are given a full width of 0.12°, and some strong peaks are labelled, in the conventional cell of S7, by the reflection that adds the most at their top.

### Polymorph S7

DFT's static cell, in P1, has a = 5.240, b = 20.612 and c = 45.256 Å, with α = 88.7°, β = 87.5° and γ = 82.7°. No thermal expansion could be calculated for it, so that cell is used, and a warm sample's lines would shift.

Its harmonic phonons in PET-MAD aren't all real as interpolated, so no thermal factors are applied, and the lines at high angles are too strong.

#### The strongest X-ray line, worked through

For 0 0 2, d = 22.6028 Å, so 2θ = 3.91° and sin θ/λ = 0.0221 per Å. Each element's sum is over its atoms in the calculated cell of 48, and holds their phases.

| Element | f (electrons) | Sum, real part | Imaginary part |
| --- | --- | --- | --- |
| Hg | 79.74 | −7.930 | −0.299 |
| Fr | 86.62 | −2.248 | −1.471 |

Adding f times each sum gives |F| = 840.8 electrons. The line's strength is |F|² times the number of equivalent reflections, 2, times the Lorentz and polarisation factor (1 + cos²2θ)/(sin²θ·cos θ) = 1719.0.

#### Lines

From 2θ = 3.1° to 70°, 178 distinct reflections reach 1% of the strongest for X-rays. These are the 150 strongest. Reflections that overlap are listed apart.

| h k l | d (Å) | 2θ (°) | Equivalents | X-ray F (electrons) | X-ray strength (strongest = 100) |
| --- | --- | --- | --- | --- | --- |
| 0 0 2 | 22.6028 | 3.91 | 2 | 840.8 | 100.0 |
| 0 1 1 | 18.7446 | 4.71 | 2 | 157.2 | 2.4 |
| 0 1 −1 | 18.5133 | 4.77 | 2 | 161.0 | 2.5 |
| 0 0 3 | 15.0686 | 5.86 | 2 | 779.0 | 38.1 |
| 0 1 3 | 12.2267 | 7.22 | 2 | 298.1 | 3.7 |
| 0 0 4 | 11.3014 | 7.82 | 2 | 621.0 | 13.6 |
| 0 2 0 | 10.2221 | 8.64 | 2 | 212.8 | 1.3 |
| 0 1 4 | 9.9608 | 8.87 | 2 | 337.1 | 3.1 |
| 0 0 5 | 9.0411 | 9.77 | 2 | 575.5 | 7.4 |
| 0 0 6 | 7.5343 | 11.74 | 2 | 501.2 | 3.9 |
| 0 0 7 | 6.4580 | 13.70 | 2 | 337.0 | 1.3 |
| 1 −1 1 | 4.8796 | 18.17 | 2 | 433.2 | 1.2 |
| −1 1 1 | 4.8431 | 18.30 | 2 | 497.7 | 1.6 |
| 1 −1 2 | 4.8141 | 18.41 | 2 | 483.2 | 1.4 |
| 0 0 10 | 4.5206 | 19.62 | 2 | 1812.2 | 17.8 |
| 0 4 5 | 4.4812 | 19.80 | 2 | 2244.7 | 26.9 |
| −1 1 4 | 4.4312 | 20.02 | 2 | 1046.3 | 5.7 |
| 0 1 10 | 4.4294 | 20.03 | 2 | 492.5 | 1.3 |
| 0 4 −5 | 4.4181 | 20.08 | 2 | 2028.4 | 21.3 |
| 1 3 0 | 4.4061 | 20.14 | 2 | 1785.0 | 16.4 |
| 1 3 1 | 4.4049 | 20.14 | 2 | 1465.3 | 11.0 |
| −1 2 1 | 4.3794 | 20.26 | 2 | 747.9 | 2.8 |
| 1 1 6 | 4.3694 | 20.31 | 2 | 486.6 | 1.2 |
| 1 3 −1 | 4.3660 | 20.32 | 2 | 511.3 | 1.3 |
| 1 −1 5 | 4.3655 | 20.33 | 2 | 1575.8 | 12.5 |
| 1 3 −2 | 4.2879 | 20.70 | 2 | 637.1 | 2.0 |
| 1 3 3 | 4.2823 | 20.73 | 2 | 511.8 | 1.3 |
| 0 4 6 | 4.2625 | 20.82 | 2 | 1345.8 | 8.7 |
| −1 1 5 | 4.2391 | 20.94 | 2 | 2079.5 | 20.5 |
| 0 4 −6 | 4.1976 | 21.15 | 2 | 1733.1 | 14.0 |
| 1 2 6 | 4.1893 | 21.19 | 2 | 553.9 | 1.4 |
| 1 3 −3 | 4.1777 | 21.25 | 2 | 561.4 | 1.5 |
| 1 −1 6 | 4.1690 | 21.30 | 2 | 1673.1 | 12.8 |
| 0 0 11 | 4.1096 | 21.61 | 2 | 1887.8 | 15.8 |
| 0 5 −1 | 4.0662 | 21.84 | 2 | 675.7 | 2.0 |
| −1 1 6 | 4.0373 | 22.00 | 2 | 673.5 | 1.9 |
| 1 3 5 | 4.0344 | 22.01 | 2 | 539.2 | 1.2 |
| 0 4 −7 | 3.9759 | 22.34 | 2 | 923.4 | 3.5 |
| 1 −1 7 | 3.9659 | 22.40 | 2 | 637.2 | 1.7 |
| −1 2 5 | 3.9220 | 22.65 | 2 | 592.4 | 1.4 |
| 1 3 −5 | 3.8911 | 22.84 | 2 | 759.3 | 2.3 |
| 1 3 6 | 3.8819 | 22.89 | 2 | 1080.2 | 4.6 |
| 1 2 −7 | 3.8106 | 23.32 | 2 | 694.5 | 1.8 |
| −1 2 6 | 3.7615 | 23.63 | 2 | 892.4 | 2.9 |
| 0 4 −8 | 3.7597 | 23.65 | 2 | 782.9 | 2.3 |
| 0 5 5 | 3.7489 | 23.71 | 2 | 934.0 | 3.2 |
| 1 3 −6 | 3.7296 | 23.84 | 2 | 954.2 | 3.3 |
| 1 3 7 | 3.7200 | 23.90 | 2 | 1078.7 | 4.2 |
| 1 −2 7 | 3.6918 | 24.09 | 2 | 828.8 | 2.4 |
| 0 5 6 | 3.6189 | 24.58 | 2 | 935.5 | 3.0 |
| 1 2 −8 | 3.6124 | 24.62 | 2 | 695.9 | 1.6 |
| −1 2 7 | 3.5963 | 24.74 | 2 | 1107.0 | 4.1 |
| 1 3 −7 | 3.5643 | 24.96 | 2 | 728.1 | 1.7 |
| 1 3 8 | 3.5547 | 25.03 | 2 | 781.5 | 2.0 |
| 0 4 −9 | 3.5532 | 25.04 | 2 | 761.1 | 1.9 |
| 1 −2 8 | 3.5261 | 25.24 | 2 | 927.5 | 2.8 |
| 0 5 7 | 3.4807 | 25.57 | 2 | 891.6 | 2.5 |
| −1 2 8 | 3.4311 | 25.95 | 2 | 726.2 | 1.6 |
| 1 3 9 | 3.3903 | 26.27 | 2 | 891.8 | 2.3 |
| 1 −1 10 | 3.3790 | 26.35 | 2 | 940.2 | 2.6 |
| 1 −2 9 | 3.3621 | 26.49 | 2 | 776.5 | 1.7 |
| 0 4 −10 | 3.3587 | 26.52 | 2 | 727.3 | 1.5 |
| 0 5 8 | 3.3389 | 26.68 | 2 | 803.2 | 1.8 |
| −1 2 9 | 3.2696 | 27.25 | 2 | 904.3 | 2.2 |
| 1 2 −10 | 3.2428 | 27.48 | 2 | 723.7 | 1.4 |
| 1 3 −9 | 3.2394 | 27.51 | 2 | 927.2 | 2.3 |
| 1 3 10 | 3.2302 | 27.59 | 2 | 1367.6 | 5.0 |
| 1 −1 11 | 3.2019 | 27.84 | 2 | 1068.6 | 3.0 |
| 0 5 9 | 3.1970 | 27.88 | 2 | 858.8 | 1.9 |
| 0 4 −11 | 3.1772 | 28.06 | 2 | 778.4 | 1.6 |
| 1 4 9 | 3.1456 | 28.35 | 2 | 740.5 | 1.4 |
| −1 2 10 | 3.1140 | 28.64 | 2 | 891.6 | 2.0 |
| 1 3 −10 | 3.0853 | 28.92 | 2 | 1575.1 | 6.0 |
| 1 3 11 | 3.0765 | 29.00 | 2 | 1450.2 | 5.0 |
| 1 2 −11 | 3.0744 | 29.02 | 2 | 840.4 | 1.7 |
| 1 −5 0 | 3.0330 | 29.43 | 2 | 1662.0 | 6.4 |
| 1 −5 1 | 3.0287 | 29.47 | 2 | 1506.9 | 5.3 |
| 0 1 15 | 2.9886 | 29.87 | 2 | 727.6 | 1.2 |
| 1 3 −11 | 2.9388 | 30.39 | 2 | 1551.6 | 5.2 |
| 1 3 12 | 2.9305 | 30.48 | 2 | 1221.0 | 3.2 |
| 1 −6 0 | 2.6979 | 33.18 | 2 | 874.1 | 1.4 |
| 1 −6 1 | 2.6945 | 33.22 | 2 | 835.2 | 1.2 |
| 1 7 0 | 2.6943 | 33.23 | 2 | 934.9 | 1.6 |
| 1 7 −1 | 2.6837 | 33.36 | 2 | 1087.9 | 2.1 |
| 1 7 −2 | 2.6639 | 33.62 | 2 | 1193.4 | 2.5 |
| 1 −6 3 | 2.6596 | 33.67 | 2 | 1101.0 | 2.1 |
| 0 1 17 | 2.6425 | 33.90 | 2 | 924.0 | 1.5 |
| 1 −6 4 | 2.6292 | 34.07 | 2 | 1276.8 | 2.8 |
| 2 1 1 | 2.6199 | 34.20 | 2 | 1291.6 | 2.8 |
| 2 1 0 | 2.6176 | 34.23 | 2 | 1404.8 | 3.3 |
| 0 4 15 | 2.6150 | 34.26 | 2 | 1088.7 | 2.0 |
| 2 1 2 | 2.6134 | 34.29 | 2 | 1293.9 | 2.8 |
| 1 7 5 | 2.6085 | 34.35 | 2 | 1056.5 | 1.9 |
| 2 1 −1 | 2.6066 | 34.38 | 2 | 1091.6 | 2.0 |
| 2 1 3 | 2.5983 | 34.49 | 2 | 1327.1 | 2.9 |
| 0 4 −15 | 2.5774 | 34.78 | 2 | 1257.1 | 2.6 |
| 1 7 6 | 2.5671 | 34.92 | 2 | 1897.9 | 5.8 |
| 1 7 −5 | 2.5565 | 35.07 | 2 | 2096.3 | 7.0 |
| 0 8 0 | 2.5555 | 35.09 | 2 | 2119.6 | 7.1 |
| −1 1 15 | 2.5262 | 35.51 | 2 | 1535.4 | 3.6 |
| 2 2 −4 | 2.5052 | 35.82 | 2 | 1443.2 | 3.2 |
| −1 5 10 | 2.5048 | 35.82 | 2 | 1725.1 | 4.5 |
| 0 1 18 | 2.4977 | 35.93 | 2 | 1331.0 | 2.7 |
| 0 4 16 | 2.4902 | 36.04 | 2 | 1731.2 | 4.5 |
| 2 2 6 | 2.4896 | 36.05 | 2 | 1756.7 | 4.6 |
| 1 −1 16 | 2.4844 | 36.12 | 2 | 1512.4 | 3.4 |
| 2 2 −5 | 2.4654 | 36.41 | 2 | 1309.1 | 2.5 |
| 0 4 −16 | 2.4556 | 36.56 | 2 | 1975.0 | 5.7 |
| 1 −5 11 | 2.4545 | 36.58 | 2 | 1903.9 | 5.2 |
| 2 −2 1 | 2.4459 | 36.71 | 2 | 1651.1 | 3.9 |
| −1 5 11 | 2.4265 | 37.02 | 2 | 1144.3 | 1.8 |
| −1 1 16 | 2.4099 | 37.28 | 2 | 1400.5 | 2.7 |
| 1 −1 17 | 2.3713 | 37.91 | 2 | 1100.4 | 1.6 |
| 0 1 19 | 2.3678 | 37.97 | 2 | 1378.1 | 2.5 |
| 0 1 20 | 2.2507 | 40.03 | 2 | 1268.3 | 1.9 |
| 0 8 10 | 2.2406 | 40.22 | 2 | 1478.5 | 2.6 |
| 0 8 −10 | 2.2091 | 40.82 | 2 | 1480.7 | 2.5 |
| 2 6 1 | 2.2054 | 40.89 | 2 | 1971.7 | 4.4 |
| 0 8 11 | 2.1864 | 41.26 | 2 | 1492.1 | 2.5 |
| −2 2 9 | 2.1685 | 41.61 | 2 | 1121.5 | 1.4 |
| 0 8 −11 | 2.1542 | 41.90 | 2 | 1645.4 | 2.9 |
| 0 0 21 | 2.1527 | 41.93 | 2 | 1541.2 | 2.5 |
| 2 −3 9 | 2.1406 | 42.18 | 2 | 1066.8 | 1.2 |
| 2 −2 11 | 2.1343 | 42.31 | 2 | 1269.3 | 1.7 |
| −2 2 10 | 2.1195 | 42.62 | 2 | 1434.8 | 2.1 |
| 0 0 22 | 2.0548 | 44.03 | 2 | 1150.9 | 1.3 |
| 2 6 −9 | 1.9843 | 45.69 | 2 | 1426.4 | 1.8 |
| 2 6 11 | 1.9799 | 45.79 | 2 | 1818.5 | 2.9 |
| 1 7 −15 | 1.9729 | 45.96 | 2 | 1540.5 | 2.1 |
| 1 8 14 | 1.9679 | 46.09 | 2 | 1255.9 | 1.4 |
| 1 −9 5 | 1.9454 | 46.65 | 2 | 1359.0 | 1.6 |
| −1 9 5 | 1.9443 | 46.68 | 2 | 1550.4 | 2.0 |
| 1 7 17 | 1.9284 | 47.09 | 2 | 1248.3 | 1.3 |
| 1 −9 6 | 1.9260 | 47.15 | 2 | 1250.5 | 1.3 |
| 2 2 −15 | 1.9239 | 47.21 | 2 | 1407.3 | 1.6 |
| −2 6 4 | 1.9154 | 47.43 | 2 | 1383.8 | 1.6 |
| 1 7 −16 | 1.9150 | 47.44 | 2 | 1325.6 | 1.4 |
| 2 2 17 | 1.9015 | 47.80 | 2 | 1975.1 | 3.1 |
| 1 3 −21 | 1.9001 | 47.83 | 2 | 1545.0 | 1.9 |
| 2 −6 6 | 1.8985 | 47.87 | 2 | 1508.5 | 1.8 |
| 1 3 22 | 1.8959 | 47.95 | 2 | 1237.5 | 1.2 |
| 1 11 0 | 1.8240 | 49.96 | 2 | 1415.2 | 1.4 |
| −1 5 21 | 1.7456 | 52.37 | 2 | 1409.1 | 1.3 |
| 2 10 6 | 1.6867 | 54.35 | 2 | 1459.3 | 1.3 |
| 0 12 5 | 1.6793 | 54.61 | 2 | 1705.4 | 1.7 |
| 0 12 −5 | 1.6692 | 54.96 | 2 | 1616.3 | 1.5 |
| 0 8 21 | 1.6600 | 55.30 | 2 | 1446.4 | 1.2 |
| 1 −1 26 | 1.6567 | 55.42 | 2 | 1466.6 | 1.2 |
| 0 4 −26 | 1.6378 | 56.11 | 2 | 1660.9 | 1.5 |
| 0 8 −21 | 1.6331 | 56.29 | 2 | 1571.0 | 1.4 |

### Limits

Texture, absorption, anomalous scattering and diffuse scattering are left out. The peaks' angles have no error bar, since PET-MAD's relaxed structure is too far from DFT's for their lines to be compared. No thermal factors or expansion could be calculated for S7, since too many of its interpolated phonons in PET-MAD are imaginary. Neutrons are strongly absorbed by natural Hg, and that absorption is left out. No neutron scattering length is tabulated for Fr in pymatgen, so there is no neutron pattern.
